# Simulated properties of TbNd2Zr3, polymorph S2427

TbNd2Zr3 is treated as an alloy, with no charges. A structure search gave the polymorphs and their orderings their names. “The learned potential” is the interatomic potential of that search. These logs supplement a report on the compound, whose other calculations supply the inputs that aren't derived here.

S2427, an ordered state, as relaxed in r²SCAN+rVV10 with no U, in fractional coordinates:
P4mm; a 3.343, b 3.343, c 29.686, α 90.0, β 90.0, γ 90.0
Tb 1a 0.000 0.000 0.756
Tb 1b 0.500 0.500 0.325
Nd 1b 0.500 0.500 0.660
Nd 1a 0.000 0.000 0.234
Nd 1b 0.500 0.500 0.135
Nd 1a 0.000 0.000 0.419
Zr 1a 0.000 0.000 0.575
Zr 1b 0.500 0.500 0.979
Zr 1a 0.000 0.000 0.907
Zr 1b 0.500 0.500 0.505
Zr 1b 0.500 0.500 0.836
Zr 1a 0.000 0.000 0.050
Tb has 12 neighbours at 3.34–3.71 Å; Nd has 12 neighbours at 3.34–3.76 Å; Zr has 12 neighbours at 3.15–3.47 Å.

A calculation below may use another cell or other axes, or relax the structure again.

## Thermal expansion and heat capacity of polymorph S2427

The phonons here are calculated in the learned interatomic potential that was used for the structure search.

A harmonic crystal doesn't expand. A real one does because its frequencies change with strain, so that straining it can lower the phonons' free energy at the cost of some elastic energy. Two routes are taken. The first expands to first order about the static structure, which gives every direction. The second finds the least of the free energy over several volumes, which also gives the bulk modulus against temperature, but it keeps the static shape of the cell at each volume. Neither includes the change of frequency that the phonons' own amplitudes bring.

### Polymorph S2427

The structure (P4mm, 12 atoms) was taken from DFT and relaxed again in the learned potential, since phonons need a structure at rest in the forces that are used. Its volume went from 27.654 to 26.912 Å³ per atom, a change of −2.7%, and the furthest that an atom moved within the cell was 0.100 Å. The conventional cell is then a = 3.319, b = 3.319 and c = 29.324 Å, with α = 90.0°, β = 90.0° and γ = 90.0°.

The force constants come from moving each of the 12 atoms of the primitive cell by ±0.02 Å along three axes, in a supercell of 1536 atoms whose shortest repeat is 36.2 Å. On a mesh of 24×24×2 wave vectors, which avoids Γ, the frequencies reach 5.47 THz and average 2.79 THz. The lowest is 0.17 THz, so none is imaginary.

The mesh's modes are spread as follows, per atom of the crystal. Each mode is divided among the elements by their shares of its kinetic energy.

| Frequency (THz) | All | Zr | Nd | Tb |
| --- | --- | --- | --- | --- |
| 0.00 to 0.18 | 0.0006 | 0.0002 | 0.0002 | 0.0001 |
| 0.18 to 0.36 | 0.0013 | 0.0005 | 0.0005 | 0.0003 |
| 0.36 to 0.55 | 0.0062 | 0.0022 | 0.0026 | 0.0014 |
| 0.55 to 0.73 | 0.0069 | 0.0024 | 0.0029 | 0.0017 |
| 0.73 to 0.91 | 0.0185 | 0.0057 | 0.0079 | 0.0049 |
| 0.91 to 1.09 | 0.0336 | 0.0082 | 0.0130 | 0.0124 |
| 1.09 to 1.28 | 0.0518 | 0.0135 | 0.0225 | 0.0158 |
| 1.28 to 1.46 | 0.0891 | 0.0182 | 0.0455 | 0.0255 |
| 1.46 to 1.64 | 0.1603 | 0.0296 | 0.0919 | 0.0388 |
| 1.64 to 1.82 | 0.1791 | 0.0377 | 0.1010 | 0.0405 |
| 1.82 to 2.01 | 0.2156 | 0.0491 | 0.1224 | 0.0441 |
| 2.01 to 2.19 | 0.2056 | 0.0532 | 0.1093 | 0.0430 |
| 2.19 to 2.37 | 0.1804 | 0.0731 | 0.0728 | 0.0345 |
| 2.37 to 2.55 | 0.1994 | 0.0874 | 0.0832 | 0.0287 |
| 2.55 to 2.73 | 0.2338 | 0.0839 | 0.1162 | 0.0337 |
| 2.73 to 2.92 | 0.1837 | 0.0613 | 0.0863 | 0.0361 |
| 2.92 to 3.10 | 0.1810 | 0.0729 | 0.0629 | 0.0452 |
| 3.10 to 3.28 | 0.1584 | 0.0896 | 0.0295 | 0.0394 |
| 3.28 to 3.46 | 0.1343 | 0.0863 | 0.0135 | 0.0345 |
| 3.46 to 3.65 | 0.1152 | 0.0968 | 0.0076 | 0.0108 |
| 3.65 to 3.83 | 0.0830 | 0.0746 | 0.0037 | 0.0048 |
| 3.83 to 4.01 | 0.1050 | 0.1011 | 0.0020 | 0.0020 |
| 4.01 to 4.19 | 0.0978 | 0.0960 | 0.0009 | 0.0008 |
| 4.19 to 4.38 | 0.0932 | 0.0925 | 0.0004 | 0.0003 |
| 4.38 to 4.56 | 0.0990 | 0.0985 | 0.0003 | 0.0002 |
| 4.56 to 4.74 | 0.0732 | 0.0726 | 0.0003 | 0.0003 |
| 4.74 to 4.92 | 0.0530 | 0.0524 | 0.0005 | 0.0001 |
| 4.92 to 5.11 | 0.0159 | 0.0157 | 0.0001 | 0.0000 |
| 5.11 to 5.29 | 0.0165 | 0.0164 | 0.0000 | 0.0001 |
| 5.29 to 5.47 | 0.0087 | 0.0087 | 0.0000 | 0.0000 |

#### Heat capacity and entropy

With x = hν/kT, a mode adds k·x²eˣ/(eˣ − 1)² to the heat capacity, k[x/(eˣ − 1) − ln(1 − e⁻ˣ)] to the entropy, and hν/2 + kT ln(1 − e⁻ˣ) to the free energy. These are averaged over the mesh, and given per atom. The mean square frequency is 8.79 THz², which corresponds to a Debye temperature of (h/k)·√(5⟨ν²⟩/3) = 184 K.

| T (K) | Free energy (meV) | Energy (meV) | Entropy (k) | Cv (k) | Cv (J/(g K)) |
| --- | --- | --- | --- | --- | --- |
| 0 | 17.29 | 17.29 | 0.0000 | 0.0000 | 0.0000 |
| 30 | 17.02 | 18.02 | 0.3844 | 0.9031 | 0.0625 |
| 40 | 16.55 | 19.00 | 0.7104 | 1.3700 | 0.0948 |
| 50 | 15.79 | 20.35 | 1.0572 | 1.7352 | 0.1200 |
| 75 | 12.61 | 24.76 | 1.8795 | 2.2896 | 0.1584 |
| 100 | 7.78 | 30.01 | 2.5795 | 2.5599 | 0.1771 |
| 125 | 1.58 | 35.70 | 3.1678 | 2.7044 | 0.1871 |
| 150 | −5.80 | 41.62 | 3.6690 | 2.7891 | 0.1930 |
| 200 | −23.44 | 53.86 | 4.4853 | 2.8780 | 0.1991 |
| 250 | −44.21 | 66.36 | 5.1326 | 2.9209 | 0.2021 |
| 300 | −67.51 | 79.00 | 5.6675 | 2.9447 | 0.2037 |
| 350 | −92.94 | 91.72 | 6.1226 | 2.9592 | 0.2047 |
| 400 | −120.19 | 104.49 | 6.5184 | 2.9687 | 0.2054 |
| 450 | −149.04 | 117.30 | 6.8684 | 2.9752 | 0.2058 |
| 500 | −179.32 | 130.13 | 7.1821 | 2.9799 | 0.2062 |
| 600 | −243.63 | 155.84 | 7.7260 | 2.9860 | 0.2066 |
| 700 | −312.24 | 181.59 | 8.1866 | 2.9897 | 0.2068 |
| 800 | −384.55 | 207.36 | 8.5860 | 2.9921 | 0.2070 |
| 900 | −460.08 | 233.15 | 8.9385 | 2.9938 | 0.2071 |
| 1000 | −538.49 | 258.96 | 9.2540 | 2.9949 | 0.2072 |

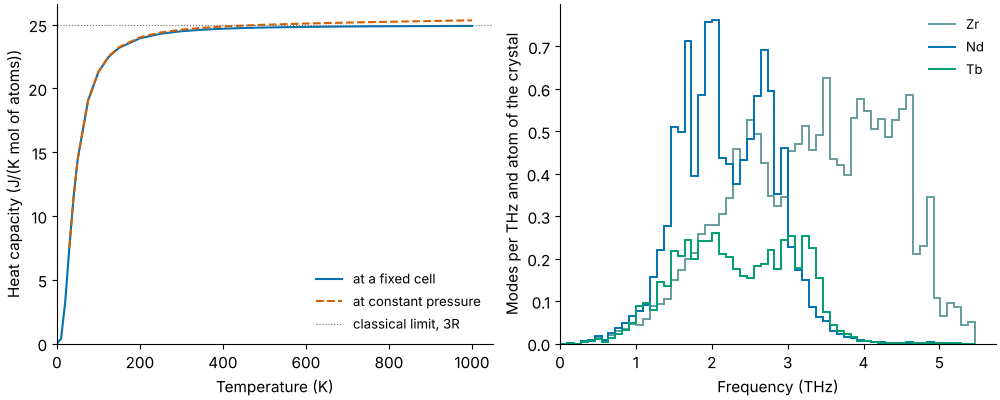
The lattice's heat capacity in S2427 (left), and the density of the phonons from which it comes, divided among the elements by their shares of each mode's kinetic energy (right).

#### Stiffness

The cell was strained by ±0.6% in each of the six Voigt directions, with shears as engineering strains, and its atoms were relaxed each time. x, y and z are the Cartesian axes in which the conventional cell's unit vectors are a = (1.000, 0.000, 0.000), b = (0.000, 1.000, 0.000), c = (0.000, 0.000, 1.000). Stresses are in GPa, and positive in tension.

| Strain | xx | yy | zz | yz | xz | xy | Energy (meV/atom) | Largest shift (Å) |
| --- | --- | --- | --- | --- | --- | --- | --- | --- |
| +xx | 0.580 | 0.091 | 0.255 | 0.000 | 0.000 | 0.000 | 0.295 | 0.010 |
| −xx | −0.607 | −0.090 | −0.260 | 0.000 | 0.000 | 0.000 | 0.303 | 0.009 |
| +yy | 0.091 | 0.580 | 0.255 | 0.000 | 0.000 | 0.000 | 0.295 | 0.010 |
| −yy | −0.090 | −0.607 | −0.260 | 0.000 | 0.000 | 0.000 | 0.303 | 0.009 |
| +zz | 0.253 | 0.253 | 0.427 | 0.000 | 0.000 | 0.000 | 0.215 | 0.009 |
| −zz | −0.263 | −0.263 | −0.430 | 0.000 | 0.000 | 0.000 | 0.218 | 0.008 |
| +yz | 0.000 | −0.001 | −0.002 | 0.222 | 0.000 | 0.000 | 0.112 | 0.009 |
| −yz | 0.000 | −0.001 | −0.002 | −0.222 | 0.000 | 0.000 | 0.112 | 0.009 |
| +xz | −0.001 | 0.000 | −0.002 | 0.000 | 0.222 | 0.000 | 0.112 | 0.009 |
| −xz | −0.001 | −0.001 | −0.002 | 0.000 | −0.222 | 0.000 | 0.112 | 0.009 |
| +xy | 0.000 | 0.000 | −0.001 | 0.000 | 0.000 | 0.092 | 0.046 | 0.000 |
| −xy | 0.000 | 0.000 | −0.001 | 0.000 | 0.000 | −0.092 | 0.046 | 0.000 |

Each column of the stiffness is the difference between two such stresses over 0.012. So C₁₁ = (0.580 − (−0.607))/0.012 = 98.9 GPa. Making the matrix symmetric and giving it the relaxed structure's symmetry changes no entry by more than 0.1 GPa.

| C (GPa) | xx | yy | zz | yz | xz | xy |
| --- | --- | --- | --- | --- | --- | --- |
| xx | 98.9 | 15.1 | 43.0 | 0.0 | 0.0 | 0.0 |
| yy | 15.1 | 98.9 | 43.0 | 0.0 | 0.0 | 0.0 |
| zz | 43.0 | 43.0 | 71.4 | 0.0 | 0.0 | 0.0 |
| yz | 0.0 | 0.0 | 0.0 | 37.0 | 0.0 | 0.0 |
| xz | 0.0 | 0.0 | 0.0 | 0.0 | 37.0 | 0.0 |
| xy | 0.0 | 0.0 | 0.0 | 0.0 | 0.0 | 15.4 |

Its least eigenvalue is 15.4 GPa, so it resists every strain. Its inverse is the compliance S, and one over the sum of S's upper left nine entries is the static bulk modulus under even pressure, 52.4 GPa.

#### Grüneisen parameters

The force constants were calculated again in each of the twelve strained cells. A mode with eigenvector e and angular frequency ω then has γᵢ = −⟨e|∂D/∂εᵢ|e⟩/(2ω²) = −∂ln ω/∂εᵢ, where D is the dynamical matrix, and its volume parameter is the mean of γ along x, y and z. The optical modes at Γ are these. Each tensor is given the relaxed structure's symmetry, since a supercell can have less. Modes within 0.005 THz share their mean.

| Mode | THz | Mostly | γ xx | γ yy | γ zz | γ volume |
| --- | --- | --- | --- | --- | --- | --- |
| 4 | 0.72 | Zr 53% | 0.50 | 0.50 | 2.68 | 1.23 |
| 5 | 0.72 | Zr 54% | 0.50 | 0.50 | 2.68 | 1.23 |
| 6 | 0.79 | Nd 56% | 0.38 | 0.38 | 1.61 | 0.79 |
| 7 | 0.79 | Nd 56% | 0.38 | 0.38 | 1.61 | 0.79 |
| 8 | 1.02 | Zr 55% | 1.14 | 1.14 | 1.29 | 1.19 |
| 9 | 1.10 | Nd 55% | 1.40 | 1.40 | 0.17 | 0.99 |
| 10 | 1.39 | Tb 38% | 0.50 | 0.50 | 2.39 | 1.13 |
| 11 | 1.39 | Tb 38% | 0.50 | 0.50 | 2.39 | 1.13 |
| 12 | 1.51 | Nd 77% | 0.19 | 0.19 | 1.69 | 0.69 |
| 13 | 1.51 | Nd 77% | 0.19 | 0.19 | 1.69 | 0.69 |
| 14 | 1.94 | Nd 46% | 0.23 | 0.23 | 1.65 | 0.70 |
| 15 | 1.94 | Nd 46% | 0.23 | 0.23 | 1.65 | 0.70 |
| 16 | 1.95 | Tb 41% | 1.55 | 1.55 | 1.01 | 1.37 |
| 17 | 2.08 | Nd 51% | 0.12 | 0.12 | 2.12 | 0.79 |
| 18 | 2.08 | Nd 51% | 0.12 | 0.12 | 2.12 | 0.79 |
| 19 | 2.18 | Nd 75% | 1.12 | 1.12 | 1.23 | 1.16 |
| 20 | 2.35 | Nd 53% | 0.03 | 0.03 | 1.83 | 0.63 |
| 21 | 2.35 | Nd 53% | 0.03 | 0.03 | 1.83 | 0.63 |
| 22 | 2.63 | Zr 70% | 0.03 | 0.03 | 1.14 | 0.40 |
| 23 | 2.63 | Zr 70% | 0.03 | 0.03 | 1.14 | 0.40 |
| 24 | 2.76 | Nd 49% | 1.57 | 1.57 | 1.45 | 1.53 |
| 25 | 2.88 | Nd 55% | 1.25 | 1.25 | 1.98 | 1.50 |
| 26 | 3.26 | Nd 54% | 1.21 | 1.21 | 2.86 | 1.76 |
| 27 | 3.40 | Zr 92% | −0.08 | −0.08 | 0.75 | 0.20 |
| 28 | 3.40 | Zr 92% | −0.08 | −0.08 | 0.75 | 0.20 |
| 29 | 3.50 | Zr 69% | 1.23 | 1.23 | 1.41 | 1.29 |
| 30 | 3.50 | Zr 94% | −0.02 | −0.02 | 0.24 | 0.07 |
| 31 | 3.50 | Zr 94% | −0.02 | −0.02 | 0.24 | 0.07 |
| 32 | 3.94 | Zr 98% | −0.14 | −0.14 | 1.25 | 0.33 |
| 33 | 3.94 | Zr 98% | −0.14 | −0.14 | 1.25 | 0.33 |
| 34 | 4.66 | Zr 97% | 1.14 | 1.14 | 0.99 | 1.09 |
| 35 | 4.94 | Zr 97% | 1.02 | 1.02 | 1.47 | 1.17 |
| 36 | 5.48 | Zr 100% | 1.17 | 1.17 | 1.45 | 1.27 |

Over the whole mesh, with the branches numbered by frequency at each wave vector:

| Branch | Range (THz) | Mean γ | Its standard deviation | Heat capacity at 300 K (k) | Mostly |
| --- | --- | --- | --- | --- | --- |
| 1 | 0.17 to 1.73 | −2.10 | 4.09 | 0.996 | Nd 59% |
| 2 | 0.28 to 2.00 | −0.05 | 0.87 | 0.995 | Nd 63% |
| 3 | 0.44 to 2.09 | 0.18 | 0.96 | 0.994 | Nd 59% |
| 4 | 0.51 to 2.09 | −0.01 | 1.42 | 0.994 | Nd 53% |
| 5 | 0.60 to 2.11 | 0.22 | 0.90 | 0.994 | Nd 52% |
| 6 | 0.84 to 2.32 | 0.16 | 0.85 | 0.993 | Nd 51% |
| 7 | 0.92 to 2.53 | 0.45 | 1.10 | 0.993 | Nd 55% |
| 8 | 0.96 to 2.58 | 0.28 | 0.96 | 0.992 | Nd 56% |
| 9 | 1.21 to 2.65 | 0.37 | 0.67 | 0.992 | Nd 53% |
| 10 | 1.29 to 2.65 | 0.40 | 0.50 | 0.991 | Nd 60% |
| 11 | 1.38 to 2.75 | 0.44 | 0.46 | 0.991 | Nd 56% |
| 12 | 1.56 to 2.75 | 0.56 | 0.61 | 0.990 | Nd 51% |
| 13 | 1.62 to 2.76 | 0.69 | 0.61 | 0.990 | Nd 46% |
| 14 | 1.81 to 2.76 | 0.72 | 0.55 | 0.989 | Nd 45% |
| 15 | 1.89 to 2.99 | 0.83 | 0.33 | 0.988 | Nd 47% |
| 16 | 1.89 to 3.00 | 0.73 | 0.29 | 0.987 | Nd 45% |
| 17 | 2.09 to 3.38 | 0.82 | 0.32 | 0.986 | Zr 41% |
| 18 | 2.12 to 3.39 | 0.94 | 0.39 | 0.985 | Zr 40% |
| 19 | 2.25 to 3.44 | 0.93 | 0.51 | 0.985 | Zr 39% |
| 20 | 2.35 to 3.44 | 0.99 | 0.49 | 0.984 | Zr 43% |
| 21 | 2.35 to 3.54 | 1.04 | 0.46 | 0.983 | Zr 44% |
| 22 | 2.56 to 3.55 | 0.99 | 0.38 | 0.982 | Zr 37% |
| 23 | 2.63 to 3.59 | 1.13 | 0.53 | 0.981 | Zr 44% |
| 24 | 2.71 to 3.62 | 1.10 | 0.54 | 0.980 | Zr 46% |
| 25 | 2.93 to 3.94 | 1.14 | 0.53 | 0.978 | Zr 59% |
| 26 | 3.00 to 3.98 | 1.34 | 0.38 | 0.976 | Zr 70% |
| 27 | 3.07 to 4.24 | 1.30 | 0.45 | 0.975 | Zr 72% |
| 28 | 3.20 to 4.25 | 0.96 | 0.45 | 0.974 | Zr 79% |
| 29 | 3.27 to 4.27 | 1.38 | 0.61 | 0.973 | Zr 89% |
| 30 | 3.40 to 4.29 | 1.14 | 0.42 | 0.970 | Zr 87% |
| 31 | 3.52 to 4.37 | 1.47 | 0.37 | 0.966 | Zr 97% |
| 32 | 3.75 to 4.44 | 1.46 | 0.42 | 0.965 | Zr 98% |
| 33 | 3.94 to 4.52 | 1.53 | 0.43 | 0.963 | Zr 99% |
| 34 | 4.35 to 4.65 | 1.49 | 0.34 | 0.958 | Zr 99% |
| 35 | 4.36 to 4.94 | 1.09 | 0.32 | 0.954 | Zr 99% |
| 36 | 4.41 to 5.47 | 1.06 | 0.24 | 0.950 | Zr 99% |

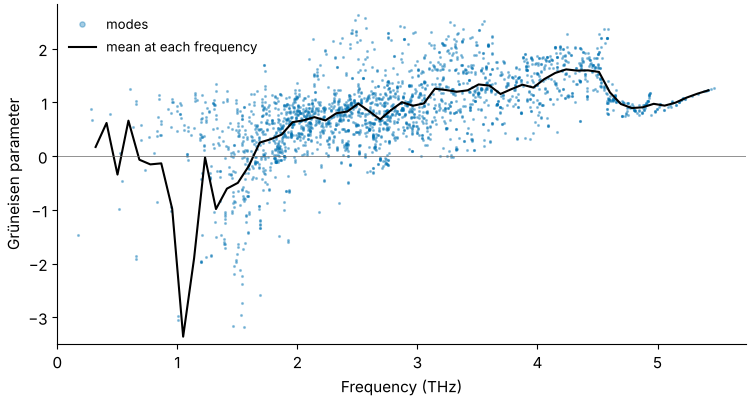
The volume Grüneisen parameters of 2,500 modes of S2427 picked at random from the mesh, of which 27 lie outside the plot. A positive one softens as the crystal swells. Modes with a negative one hold 10.5% of the heat capacity at 300 K.

#### Expansion to first order

Warming at a fixed cell builds up a thermal pressure, positive in compression, whose slope with temperature is Σ c·γᵢ/V over the modes, where c is a mode's heat capacity. Letting the cell yield turns that into α = S·Σ c·γ/V. At 300 K, Cv = 2.9447 k per atom and V = 26.912 Å³ per atom, so Cv/V = 1.5107 MPa/K.

| Direction | γ, weighted by heat capacity | Thermal pressure's slope (MPa/K) | α (10⁻⁶/K) |
| --- | --- | --- | --- |
| xx | 0.799 | 1.208 | 9.95 |
| yy | 0.799 | 1.208 | 9.95 |
| zz | 0.646 | 0.976 | 1.69 |
| yz | 0.000 | 0.000 | 0.00 |
| xz | 0.000 | 0.000 | 0.00 |
| xy | 0.000 | 0.000 | 0.00 |

The first three add up to a volume coefficient of 21.6×10⁻⁶/K, and the shears are engineering strains. The tensor's principal values are 1.7, 10.0, 10.0×10⁻⁶/K. Zero-point motion alone swells the static cell by 0.19% in volume. The heat capacity at constant pressure adds T·V·α·C·α, which is 0.0150 k per atom at 300 K.

| T (K) | γ = αBV/Cv | α along a (10⁻⁶/K) | along b | along c | α volume | Volume over the static one (%) | Cp (J/(K mol of atoms)) |
| --- | --- | --- | --- | --- | --- | --- | --- |
| 30 | 0.333 | −1.43 | −1.43 | 5.81 | 2.95 | 0.187 | 7.510 |
| 40 | 0.484 | 0.42 | 0.42 | 5.65 | 6.49 | 0.192 | 11.393 |
| 50 | 0.568 | 2.31 | 2.31 | 5.04 | 9.66 | 0.200 | 14.432 |
| 75 | 0.665 | 5.62 | 5.62 | 3.67 | 14.91 | 0.231 | 19.051 |
| 100 | 0.703 | 7.37 | 7.37 | 2.88 | 17.61 | 0.272 | 21.311 |
| 125 | 0.721 | 8.33 | 8.33 | 2.44 | 19.09 | 0.318 | 22.526 |
| 150 | 0.731 | 8.89 | 8.89 | 2.18 | 19.97 | 0.367 | 23.243 |
| 200 | 0.741 | 9.50 | 9.50 | 1.90 | 20.89 | 0.470 | 24.007 |
| 250 | 0.746 | 9.79 | 9.79 | 1.76 | 21.34 | 0.575 | 24.387 |
| 300 | 0.749 | 9.95 | 9.95 | 1.69 | 21.59 | 0.683 | 24.608 |
| 350 | 0.750 | 10.05 | 10.05 | 1.64 | 21.74 | 0.791 | 24.752 |
| 400 | 0.751 | 10.12 | 10.12 | 1.61 | 21.84 | 0.900 | 24.854 |
| 450 | 0.752 | 10.16 | 10.16 | 1.59 | 21.91 | 1.010 | 24.930 |
| 500 | 0.752 | 10.19 | 10.19 | 1.57 | 21.96 | 1.119 | 24.992 |
| 600 | 0.753 | 10.23 | 10.23 | 1.56 | 22.02 | 1.339 | 25.088 |
| 700 | 0.754 | 10.26 | 10.26 | 1.54 | 22.06 | 1.560 | 25.163 |
| 800 | 0.754 | 10.28 | 10.28 | 1.54 | 22.09 | 1.780 | 25.228 |
| 900 | 0.754 | 10.29 | 10.29 | 1.53 | 22.11 | 2.001 | 25.286 |
| 1000 | 0.754 | 10.30 | 10.30 | 1.53 | 22.12 | 2.222 | 25.340 |

Under 30 K the mesh is too coarse for the few modes that count.

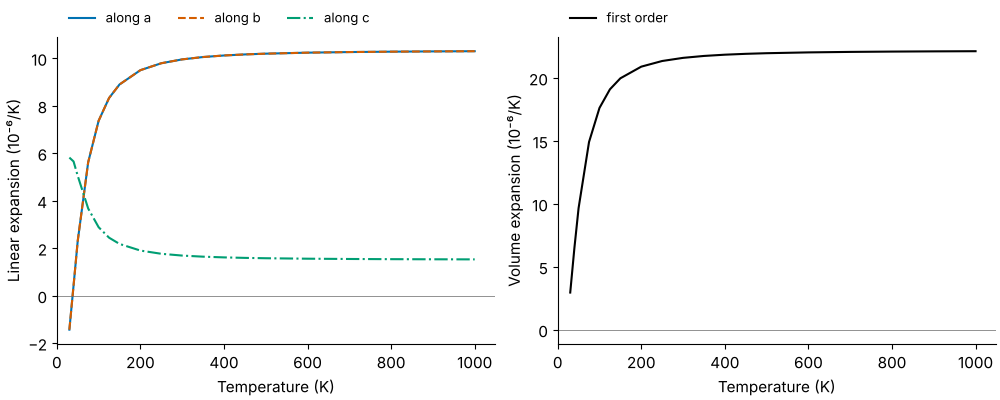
The coefficients of thermal expansion of S2427, along the conventional cell's axes to first order (left) and of its volume (right).

#### The quasi-harmonic approximation over volume

At each of these volumes the cell's shape and the atoms were relaxed in the static potential, and the phonons were calculated again. Energies are in meV per atom, the static one being measured from the static minimum.

| Change (%) | Volume (Å³/atom) | Static energy | Static pressure (GPa) | Lowest mode (THz) | Mean (THz) | Phonons' free energy at 0 K | 300 K | 600 K | 900 K | In the fit |
| --- | --- | --- | --- | --- | --- | --- | --- | --- | --- | --- |
| −3.5 | 25.970 | 5.61 | 1.947 | 0.17 | 2.874 | 17.83 | −65.74 | −240.17 | −454.92 | no |
| −2.0 | 26.373 | 1.80 | 1.081 | 0.56i | 2.825 | 17.53 | −66.77 | −242.03 | −457.54 | no |
| −1.0 | 26.643 | 0.45 | 0.535 | 0.17 | 2.806 | 17.40 | −67.27 | −243.16 | −459.39 | no |
| 0.0 | 26.912 | 0.00 | 0.000 | 0.17 | 2.787 | 17.29 | −67.51 | −243.63 | −460.08 | no |
| 1.0 | 27.181 | 0.43 | −0.513 | 0.17 | 2.754 | 17.08 | −68.39 | −245.36 | −462.68 | no |
| 2.0 | 27.450 | 1.71 | −1.001 | 0.17 | 2.719 | 16.87 | −69.38 | −247.32 | −465.60 | no |
| 3.5 | 27.854 | 5.12 | −1.699 | 0.16 | 2.672 | 16.58 | −70.72 | −249.95 | −469.54 | no |
| 5.0 | 28.257 | 10.23 | −2.348 | 0.16 | 2.602 | 16.14 | −73.24 | −254.94 | −477.01 | no |
| 7.0 | 28.795 | 19.42 | −3.112 | 0.38i | 2.512 | 15.58 | −76.57 | −261.43 | −486.62 | no |
| 9.5 | 29.468 | 34.38 | −4.006 | 0.16 | 2.480 | 15.39 | −76.79 | −261.97 | −487.53 | no |

Modes that are imaginary or under 0.1 THz are left out of the sums, and take their entropy with them. So the fit uses the longest run of volumes round the static one in which a real lowest mode keeps a third of its frequency, the share that is left out changes by under 0.05%, the cell relaxed, and the results lie on smooth curves.

Fewer than five volumes remain, or the least free energy lies outside them even at 0 K, so this route gives no value.

#### Error bars

The first-order calculation was repeated with a supercell of 792 atoms, a mesh of 16×16×2 and strains of ±1.0%. Its lowest mode is 0.24 THz. At 300 K the two runs give the following.

| Run | α along a (10⁻⁶/K) | along b | along c | α volume | γ = αBV/Cv | Static B (GPa) | Cp (J/(K mol of atoms)) | Entropy (J/(K mol of atoms)) |
| --- | --- | --- | --- | --- | --- | --- | --- | --- |
| Main | 9.95 | 9.95 | 1.69 | 21.59 | 0.75 | 52.38 | 24.61 | 47.12 |
| Repeated | 10.41 | 10.41 | 1.80 | 22.62 | 0.78 | 52.18 | 24.62 | 47.12 |

The potential was tested against r²SCAN+rVV10 in a cell of 24 atoms of S2427, at rest and with every atom moved at random by about 0.06 Å along each axis, one way and then the opposite way. The part of the forces that changes sign is harmonic, and the part that keeps its sign is anharmonic.

| Part | DFT's rms force (eV/Å) | The potential's over DFT's, by least squares | Rms miss |
| --- | --- | --- | --- |
| Harmonic | 0.2246 | 1.05 | 17% |
| Anharmonic | 0.0311 | 1.02 | 28% |

Scaling each set of constants to match DFT gives a further row. The expansion goes as the cubic constants over the square of the harmonic ones, γ as their plain ratio, B as the harmonic ones, and the entropy as −1.5R times their logarithm.

| Value | Source | Arithmetic | Change |
| --- | --- | --- | --- |
| Volume expansion, first order (10⁻⁶/K) | supercell, mesh and strain | 22.62 − 21.59 | 1.03 |
| Volume expansion, first order (10⁻⁶/K) | the overall force ratio to DFT | 21.59 × (1.05²/1.02 − 1) | 1.75 |
| Grüneisen parameter, αBV/Cv | supercell, mesh and strain | 0.78 − 0.75 | 0.03 |
| Grüneisen parameter, αBV/Cv | the overall force ratio to DFT | 0.75 × (1.05/1.02 − 1) | 0.02 |
| Cp (J/(K mol of atoms)) | supercell, mesh and strain | 24.62 − 24.61 | 0.01 |
| Cp (J/(K mol of atoms)) | the expansion's bar | 2 × 2.03/21.59 × 0.12, which is Cp − Cv | 0.02 |
| Vibrational entropy (J/(K mol of atoms)) | supercell, mesh and strain | 47.12 − 47.12 | 0.00 |
| Vibrational entropy (J/(K mol of atoms)) | the overall force ratio to DFT | 1.5R × ln 1.05 | 0.61 |
| Static bulk modulus (GPa) | supercell, mesh and strain | 52.18 − 52.38 | −0.20 |
| Static bulk modulus (GPa) | the overall force ratio to DFT | 52.38 × (1/1.05 − 1) | −2.49 |

A value's bar is the root of the sum of the squares of its changes, and at least one in the last place that is printed.

### The polymorph's values

| At 300 K | Value | Error bar | The bar covers |
| --- | --- | --- | --- |
| Volume expansion, first order (10⁻⁶/K) | 21.6 | ±2.0 | supercell, mesh and strain; the overall force ratio to DFT |
| Grüneisen parameter, αBV/Cv | 0.75 | ±0.04 | supercell, mesh and strain; the overall force ratio to DFT |
| Cp (J/(K mol of atoms)) | 24.61 | ±0.02 | supercell, mesh and strain; the expansion's bar |
| Vibrational entropy (J/(K mol of atoms)) | 47.12 | ±0.61 | supercell, mesh and strain; the overall force ratio to DFT |
| Static bulk modulus (GPa) | 52.4 | ±2.5 | supercell, mesh and strain; the overall force ratio to DFT |
| Cp (J/(g K)) | 0.205 | ±0.001 | supercell, mesh and strain; the expansion's bar |
| Debye temperature of the hot limit, from the mean square frequency (K) | 184 | not calculated | nothing |

The linear expansion of S2427 at 300 K, to first order and in 10⁻⁶/K, is:

| Run | Along a | Along b | Along c | Least principal value | Middle | Greatest |
| --- | --- | --- | --- | --- | --- | --- |
| Main | 10.0 | 10.0 | 1.7 | 1.7 | 10.0 | 10.0 |
| Repeated with other settings | 10.4 | 10.4 | 1.8 | 1.8 | 10.4 | 10.4 |

No bar covers anharmonicity beyond the quasi-harmonic level or the functional's error. The test against DFT enters only as overall ratios of the forces in a fixed cell, and strains nothing, so the potential's error can be far over these bars, most of all in the bulk modulus. For S2427 the route over volume gave too little to compare with, so the expansion's bar lacks the two theories' difference, which may be its largest part. Values above room temperature assume that the phase survives. The electrons' heat capacity is left out.

## Inelastic neutron scattering of polymorph S2427

The phonons here are calculated in the learned interatomic potential that was used for the structure search.

A neutron that creates a phonon loses that phonon's energy, so the scattering at each momentum transfer Q maps the spectrum. For one mode of angular frequency ω and eigenvector e, the strength is |Σ b·exp(−Q·U·Q/2)·(Q·e)/√m|²·(n + 1)·ħ/(2ω). Σ runs over the primitive cell's N atoms, b is the natural element's coherent scattering length in pymatgen's table, U the atom's mean square displacement, m its mass and n the mode's occupation. The dynamical matrix is taken at Q with the atoms' positions in its phases, so e already holds the phase factor through which the atoms interfere. S(Q, E) is the sum of the strengths in an energy bin, averaged over the directions of Q, and divided by N and by the bin's width. Modes under 0.1 THz are left out.

### Polymorph S2427

The phonons are the learned potential's, from a supercell of 1536 atoms. In each of 40 shells of Q, 0.25 1/Å thick, 100 vectors were drawn at random. The table gives S(Q, E) in thousandths of fm² per meV and atom, averaged over ranges of Q in 1/Å. Empty rows are skipped. Below the optical modes the scattering comes from few of the vectors, and is the least sure. Warming fills the low modes, but its thermal factor also weakens every one-phonon line, so the warm spectrum can lie under the cold one at high energies.

| Energy (meV) | 20 K, Q 0 to 2 | 20 K, Q 2 to 4 | 20 K, Q 4 to 6 | 20 K, Q 6 to 8 | 20 K, Q 8 to 10 | 300 K, Q 2 to 10 |
| --- | --- | --- | --- | --- | --- | --- |
| 0.0 to 0.6 | 0.0 | 0.0 | 0.0 | 0.0 | 3.3 | 4.7 |
| 0.6 to 1.2 | 0.1 | 22.1 | 0.2 | 12.7 | 34.8 | 132.8 |
| 1.2 to 1.8 | 0.1 | 15.2 | 19.9 | 8.2 | 37.3 | 134.1 |
| 1.8 to 2.4 | 0.1 | 5.9 | 8.3 | 98.6 | 108.0 | 282.4 |
| 2.4 to 2.9 | 0.1 | 26.9 | 33.2 | 38.5 | 75.6 | 221.2 |
| 2.9 to 3.5 | 0.3 | 29.1 | 31.3 | 118.3 | 164.3 | 352.8 |
| 3.5 to 4.1 | 0.3 | 30.6 | 58.5 | 151.3 | 271.1 | 466.2 |
| 4.1 to 4.7 | 0.5 | 43.1 | 86.5 | 164.8 | 243.3 | 463.6 |
| 4.7 to 5.3 | 1.1 | 40.9 | 105.1 | 196.1 | 290.3 | 480.8 |
| 5.3 to 5.9 | 1.6 | 71.8 | 150.4 | 264.8 | 407.4 | 633.0 |
| 5.9 to 6.5 | 4.3 | 101.9 | 215.4 | 409.1 | 590.2 | 853.5 |
| 6.5 to 7.1 | 6.3 | 94.2 | 218.1 | 441.2 | 686.1 | 856.1 |
| 7.1 to 7.6 | 7.2 | 93.6 | 238.2 | 468.1 | 715.3 | 846.6 |
| 7.6 to 8.2 | 10.9 | 86.8 | 267.8 | 519.1 | 765.2 | 867.1 |
| 8.2 to 8.8 | 10.6 | 97.7 | 263.3 | 485.8 | 784.1 | 812.5 |
| 8.8 to 9.4 | 6.4 | 68.1 | 188.4 | 325.3 | 532.9 | 540.3 |
| 9.4 to 10.0 | 8.0 | 77.4 | 195.3 | 342.0 | 592.6 | 557.0 |
| 10.0 to 10.6 | 9.2 | 77.7 | 204.4 | 400.5 | 585.1 | 557.1 |
| 10.6 to 11.2 | 12.0 | 83.4 | 208.2 | 401.6 | 633.6 | 556.3 |
| 11.2 to 11.8 | 11.8 | 68.7 | 198.9 | 355.0 | 557.6 | 474.0 |
| 11.8 to 12.3 | 9.7 | 51.2 | 143.6 | 284.7 | 411.0 | 342.9 |
| 12.3 to 12.9 | 8.7 | 50.6 | 132.9 | 234.1 | 352.3 | 295.9 |
| 12.9 to 13.5 | 8.4 | 46.1 | 118.3 | 227.7 | 357.1 | 278.7 |
| 13.5 to 14.1 | 8.2 | 41.3 | 119.3 | 208.1 | 311.7 | 246.8 |
| 14.1 to 14.7 | 8.1 | 37.7 | 110.0 | 182.4 | 304.5 | 224.3 |
| 14.7 to 15.3 | 5.3 | 28.8 | 79.4 | 145.5 | 222.3 | 165.1 |
| 15.3 to 15.9 | 4.4 | 21.5 | 68.9 | 128.6 | 186.7 | 137.8 |
| 15.9 to 16.5 | 5.4 | 29.7 | 74.0 | 150.6 | 222.3 | 156.5 |
| 16.5 to 17.0 | 5.7 | 29.4 | 86.4 | 164.5 | 232.8 | 164.9 |
| 17.0 to 17.6 | 6.4 | 28.7 | 77.2 | 122.8 | 223.7 | 140.6 |
| 17.6 to 18.2 | 5.1 | 23.5 | 63.2 | 105.6 | 197.7 | 117.8 |
| 18.2 to 18.8 | 6.0 | 27.9 | 70.0 | 123.1 | 189.9 | 123.4 |
| 18.8 to 19.4 | 4.0 | 21.4 | 57.8 | 103.0 | 161.3 | 101.4 |
| 19.4 to 20.0 | 2.2 | 9.5 | 26.0 | 52.8 | 74.1 | 46.9 |
| 20.0 to 20.6 | 2.4 | 10.2 | 30.2 | 53.4 | 77.9 | 49.3 |
| 20.6 to 21.2 | 0.8 | 3.5 | 8.1 | 13.9 | 30.6 | 15.5 |
| 21.2 to 21.7 | 0.8 | 3.0 | 9.6 | 25.1 | 20.9 | 16.5 |
| 21.7 to 22.3 | 0.7 | 2.3 | 3.9 | 11.3 | 15.6 | 8.9 |
| 22.3 to 22.9 | 0.3 | 0.3 | 2.4 | 2.2 | 2.4 | 2.1 |

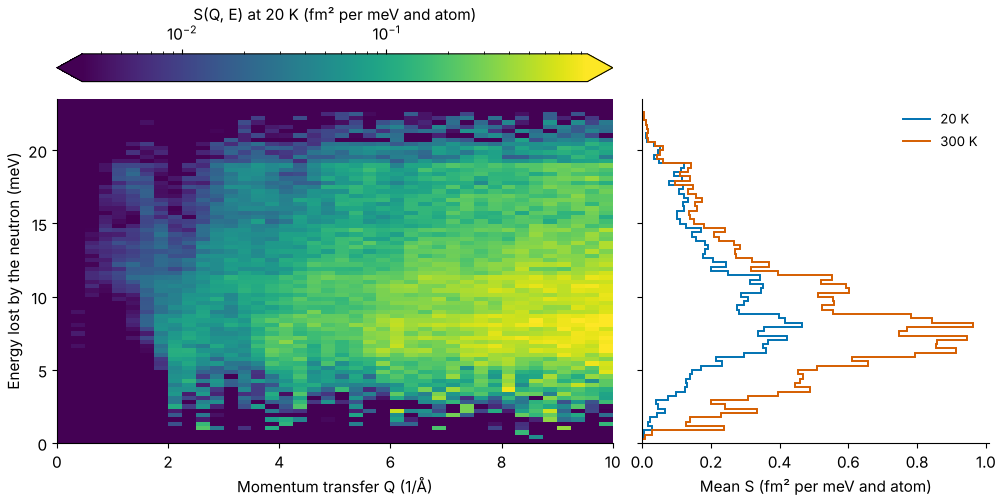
The coherent one-phonon scattering by a powder of S2427 at 20 K (left, on a logarithmic scale), and its mean over Q from 2 to 10 1/Å at two temperatures (right). The speckle comes from sampling 100 vectors in each shell of Q.

These are the peaks of the mean spectrum at 20 K. A peak is a bin, 0.29 meV wide, that stands over three combined standard errors above the dip between it and any higher one. The search starts after the first bin that lies wholly above 0.1 THz, and at most the ten highest are listed.

| Energy (meV) | THz | S (fm² per meV and atom) | Standard error of S over ten batches of directions |
| --- | --- | --- | --- |
| 7.2 | 1.74 | 0.4208 | ±0.0156 |
| 8.1 | 1.95 | 0.4656 | ±0.0140 |
| 10.7 | 2.59 | 0.3508 | ±0.0097 |
| 12.2 | 2.95 | 0.2434 | ±0.0064 |
| 16.6 | 4.02 | 0.1334 | ±0.0037 |
| 19.0 | 4.58 | 0.1212 | ±0.0052 |

### Limits

The bars cover the sampling alone. Incoherent scattering, absorption, scattering by several phonons and the modes' widths are left out, as is which Q and E an instrument can reach.

## Powder patterns and thermal motion of polymorph S2427

DFT here is VASP in r²SCAN+rVV10.

The phonons here are calculated in the learned interatomic potential that was used for the structure search.

A powder pattern is how a laboratory would recognise the phase. The lines' places follow from the cell by Bragg's law, λ = 2d sin θ, and their strengths from the structure factor F = Σ f·exp(−2π² g·U·g)·exp(2πi g·r), summed over the atoms. Here g is the reciprocal vector of length 1/d, r an atom's place, U its tensor of mean square displacements, and f its scattering strength. For X-rays f starts at the atomic number and falls with sin θ/λ, and for neutrons it's a fixed length, which doesn't grow with the atomic number. Both come from standard tables for neutral, natural atoms. The wavelength is set to λ = 1.5406 Å (copper Kα₁) throughout.

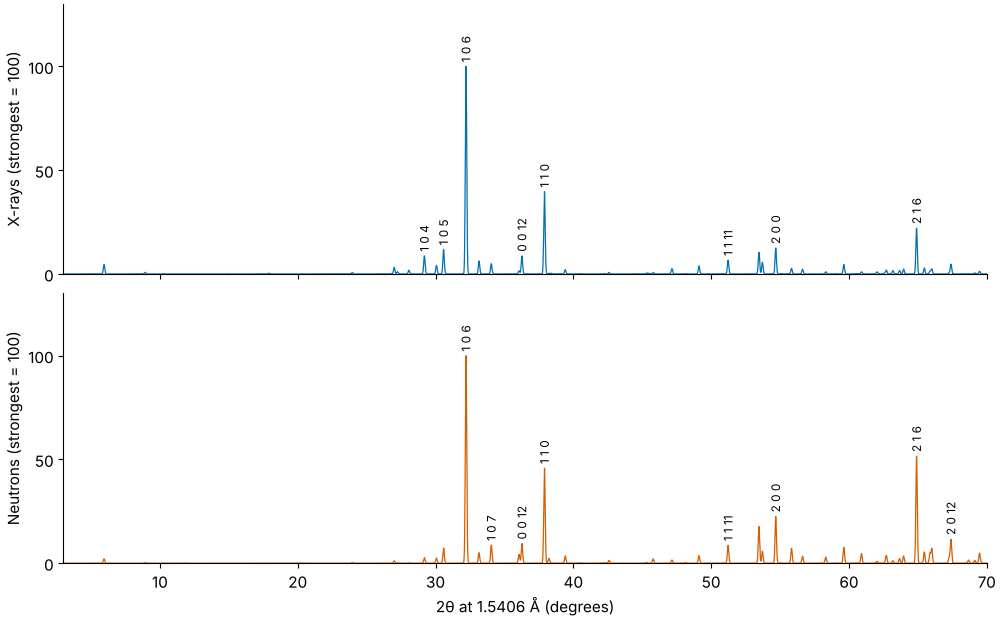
The calculated powder pattern of S2427, for X-rays (top) and neutrons (bottom). Lines are given a full width of 0.12°, and some strong peaks are labelled, in the conventional cell of S2427, by the reflection that adds the most at their top.

### Polymorph S2427

DFT's static cell, in P4mm, has a = 3.343, b = 3.343 and c = 29.686 Å, with α = 90.0°, β = 90.0° and γ = 90.0°. The thermal strain comes from the learned potential's phonons in twelve strained cells. To first order it is the elastic compliance times Σ E·γ/V, where E is a mode's energy with its zero-point part, γ its Grüneisen tensor and V the volume. At 300 K that gives 0.32%, 0.32% and 0.04% along a, b and c. The cell then has a = 3.354, b = 3.354 and c = 29.698 Å, with α = 90.0°, β = 90.0° and γ = 90.0°, which is 0.7% larger in volume. The fractional coordinates are left as DFT's.

#### Thermal motion

An atom of mass m has U = Σ E·e·e*/(m·ω²), averaged over the mesh's wave vectors and summed over the branches, where E is a mode's energy with its zero-point part and e the atom's part of its eigenvector. These come from the learned potential's harmonic phonons, on a mesh of 24×24×2. A finite mesh misses a little of the longest waves' motion. At 300 K the distinct sites have the following, in Å², with B = 8π²U for the mean.

| Element and Wyckoff letter | x | y | z | Least U | Middle | Greatest | Mean U | B |
| --- | --- | --- | --- | --- | --- | --- | --- | --- |
| Zr a | 0.0000 | 0.0000 | 0.5748 | 0.0096 | 0.0110 | 0.0110 | 0.0105 | 0.83 |
| Zr b | 0.5000 | 0.5000 | 0.9792 | 0.0092 | 0.0116 | 0.0116 | 0.0108 | 0.85 |
| Zr a | 0.0000 | 0.0000 | 0.9069 | 0.0093 | 0.0118 | 0.0118 | 0.0110 | 0.87 |
| Zr b | 0.5000 | 0.5000 | 0.5048 | 0.0096 | 0.0110 | 0.0110 | 0.0105 | 0.83 |
| Zr b | 0.5000 | 0.5000 | 0.8357 | 0.0097 | 0.0110 | 0.0110 | 0.0106 | 0.84 |
| Zr a | 0.0000 | 0.0000 | 0.0501 | 0.0101 | 0.0111 | 0.0111 | 0.0108 | 0.85 |
| Nd b | 0.5000 | 0.5000 | 0.6598 | 0.0121 | 0.0121 | 0.0128 | 0.0123 | 0.97 |
| Nd a | 0.0000 | 0.0000 | 0.2340 | 0.0137 | 0.0137 | 0.0159 | 0.0144 | 1.14 |
| Nd b | 0.5000 | 0.5000 | 0.1354 | 0.0125 | 0.0125 | 0.0134 | 0.0128 | 1.01 |
| Nd a | 0.0000 | 0.0000 | 0.4191 | 0.0122 | 0.0122 | 0.0129 | 0.0124 | 0.98 |
| Tb a | 0.0000 | 0.0000 | 0.7559 | 0.0101 | 0.0101 | 0.0118 | 0.0107 | 0.84 |
| Tb b | 0.5000 | 0.5000 | 0.3253 | 0.0128 | 0.0128 | 0.0135 | 0.0130 | 1.03 |

| T (K) | Mean U of Zr | Mean U of Nd | Mean U of Tb |
| --- | --- | --- | --- |
| 0 | 0.0019 | 0.0018 | 0.0016 |
| 100 | 0.0039 | 0.0046 | 0.0042 |
| 200 | 0.0073 | 0.0087 | 0.0080 |
| 300 | 0.0107 | 0.0130 | 0.0119 |
| 400 | 0.0142 | 0.0173 | 0.0158 |
| 600 | 0.0212 | 0.0258 | 0.0236 |
| 900 | 0.0317 | 0.0387 | 0.0353 |

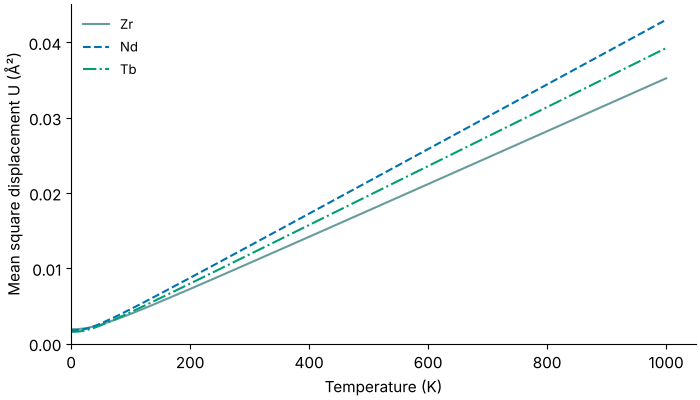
The harmonic mean square displacement along one direction in S2427, averaged over directions and over each element's atoms. What remains at 0 K is zero-point motion.

#### The strongest X-ray line, worked through

For 1 0 6, d = 2.7767 Å, so 2θ = 32.21° and sin θ/λ = 0.1801 per Å. Each element's sum is over its atoms in the calculated cell of 12, and holds their phases and thermal factors.

| Element | f (electrons) | Sum, real part | Imaginary part |
| --- | --- | --- | --- |
| Zr | 32.27 | −4.750 | 2.010 |
| Nd | 50.01 | −3.066 | 1.600 |
| Tb | 55.33 | −1.873 | 0.075 |

Adding f times each sum gives |F| = 436.5 electrons. The line's strength is |F|² times the number of equivalent reflections, 8, times the Lorentz and polarisation factor (1 + cos²2θ)/(sin²θ·cos θ) = 23.2. Neutrons have the same form without the factor 1 + cos²2θ.

#### Lines

From 2θ = 3.1° to 70°, 43 distinct reflections reach 1% of the strongest for X-rays or for neutrons. Reflections that overlap are listed apart.

| h k l | d (Å) | 2θ (°) | Equivalents | X-ray F (electrons) | X-ray strength (strongest = 100) | Neutron F (fm) | Neutron strength (strongest = 100) |
| --- | --- | --- | --- | --- | --- | --- | --- |
| 0 0 2 | 14.8489 | 5.95 | 2 | 32.8 | 4.5 | 4.2 | 2.1 |
| 0 0 9 | 3.2998 | 27.00 | 2 | 128.4 | 3.2 | 13.8 | 1.1 |
| 1 0 2 | 3.2718 | 27.23 | 8 | 37.7 | 1.1 | 2.9 | 0.2 |
| 1 0 3 | 3.1768 | 28.07 | 8 | 49.4 | 1.7 | 2.6 | 0.2 |
| 1 0 4 | 3.0567 | 29.19 | 8 | 115.7 | 8.7 | 11.3 | 2.6 |
| 0 0 10 | 2.9698 | 30.07 | 2 | 164.5 | 4.1 | 22.2 | 2.4 |
| 1 0 5 | 2.9207 | 30.58 | 8 | 141.6 | 11.8 | 19.7 | 7.3 |
| 1 0 6 | 2.7767 | 32.21 | 8 | 436.5 | 100.0 | 76.4 | 100.0 |
| 0 0 11 | 2.6998 | 33.16 | 2 | 225.1 | 6.2 | 35.3 | 5.0 |
| 1 0 7 | 2.6312 | 34.05 | 8 | 102.9 | 4.9 | 23.7 | 8.7 |
| 1 0 8 | 2.4888 | 36.06 | 8 | 61.2 | 1.5 | 17.5 | 4.2 |
| 0 0 12 | 2.4748 | 36.27 | 2 | 293.2 | 8.7 | 52.4 | 9.4 |
| 1 1 0 | 2.3718 | 37.90 | 4 | 463.9 | 39.6 | 84.9 | 45.7 |
| 1 0 9 | 2.3523 | 38.23 | 8 | 30.5 | 0.3 | 13.6 | 2.3 |
| 0 0 13 | 2.2844 | 39.41 | 2 | 155.9 | 2.1 | 34.4 | 3.5 |
| 0 0 14 | 2.1213 | 42.59 | 2 | 102.5 | 0.7 | 22.7 | 1.3 |
| 0 0 15 | 1.9799 | 45.79 | 2 | 105.6 | 0.7 | 29.7 | 2.0 |
| 1 1 9 | 1.9259 | 47.15 | 8 | 107.1 | 2.6 | 13.1 | 1.5 |
| 1 1 10 | 1.8533 | 49.12 | 8 | 137.3 | 3.9 | 21.3 | 3.6 |
| 1 1 11 | 1.7819 | 51.23 | 8 | 189.0 | 6.7 | 33.8 | 8.6 |
| 1 1 12 | 1.7124 | 53.47 | 8 | 247.6 | 10.4 | 50.2 | 17.7 |
| 1 0 15 | 1.7050 | 53.72 | 8 | 182.7 | 5.6 | 28.8 | 5.7 |
| 2 0 0 | 1.6771 | 54.68 | 4 | 393.1 | 12.4 | 81.5 | 22.4 |
| 1 1 13 | 1.6454 | 55.83 | 8 | 132.6 | 2.7 | 33.1 | 7.2 |
| 1 0 16 | 1.6240 | 56.63 | 8 | 122.8 | 2.2 | 22.8 | 3.3 |
| 1 1 14 | 1.5811 | 58.31 | 8 | 88.0 | 1.1 | 21.9 | 2.9 |
| 1 0 17 | 1.5494 | 59.63 | 8 | 184.9 | 4.5 | 35.9 | 7.6 |
| 1 1 15 | 1.5199 | 60.90 | 8 | 90.6 | 1.0 | 28.5 | 4.6 |
| 2 0 9 | 1.4951 | 62.02 | 8 | 92.4 | 1.0 | 12.5 | 0.9 |
| 1 0 18 | 1.4805 | 62.71 | 8 | 125.6 | 1.9 | 26.2 | 3.8 |
| 2 1 4 | 1.4703 | 63.19 | 16 | 83.9 | 1.6 | 10.3 | 1.1 |
| 2 0 10 | 1.4603 | 63.67 | 8 | 118.7 | 1.6 | 20.3 | 2.2 |
| 2 1 5 | 1.4544 | 63.96 | 16 | 102.0 | 2.4 | 18.0 | 3.4 |
| 2 1 6 | 1.4356 | 64.90 | 16 | 317.0 | 22.1 | 70.4 | 51.6 |
| 2 0 11 | 1.4246 | 65.46 | 8 | 164.2 | 2.9 | 32.4 | 5.4 |
| 1 0 19 | 1.4168 | 65.87 | 8 | 113.4 | 1.4 | 30.4 | 4.7 |
| 2 1 7 | 1.4142 | 66.00 | 16 | 75.9 | 1.2 | 22.1 | 5.0 |
| 0 0 21 | 1.4142 | 66.01 | 2 | 215.8 | 1.2 | 40.8 | 2.1 |
| 2 1 8 | 1.3908 | 67.26 | 16 | 45.3 | 0.4 | 16.2 | 2.6 |
| 2 0 12 | 1.3883 | 67.40 | 8 | 215.8 | 4.7 | 48.2 | 11.5 |
| 2 1 9 | 1.3656 | 68.68 | 16 | 21.8 | 0.1 | 12.5 | 1.5 |
| 1 0 20 | 1.3578 | 69.13 | 8 | 73.7 | 0.5 | 17.0 | 1.4 |
| 2 0 13 | 1.3519 | 69.47 | 8 | 116.4 | 1.3 | 31.9 | 4.8 |

### Limits

Texture, absorption, anomalous scattering and diffuse scattering are left out.

## Local structure and the atoms' vibrations of polymorph S2427

The phonons here are calculated in the learned interatomic potential that was used for the structure search.

Total scattering and X-ray absorption fine structure see distances between atoms, blurred by vibration. Neighbours tend to move together, so the blur is less than their separate motions would give. For two atoms joined by the unit vector d, the mean square relative displacement is σ² = d·U₁·d + d·U₂·d − 2⟨(d·u₁)(d·u₂)⟩, where U is an atom's own mean square displacement and the last term is summed over all the phonons with their phases.

### Polymorph S2427

The phonons are the learned potential's, from a supercell of 1536 atoms and a mesh of 24×24×2 wave vectors. Distances are those of its static structure, with no thermal expansion.

#### Near contacts

Each row is a set of contacts that symmetry makes equal, in the first shell of its two elements. Two elements are listed if their shortest distance is within 1.25 times the larger of their nearest-neighbour distances. A shell ends at the widest gap in their distances that begins within 1.35 times the shortest. σ² is in Å². The last column is the share of the two atoms' separate motion at 300 K that their moving together removes.

| Pair | Length (Å) | In the primitive cell | σ² at 20 K | σ² at 100 K | σ² at 200 K | σ² at 300 K | σ² at 450 K | σ² at 600 K | Correlation |
| --- | --- | --- | --- | --- | --- | --- | --- | --- | --- |
| Zr–Zr | 3.154 | 4 | 0.0029 | 0.0042 | 0.0072 | 0.0104 | 0.0153 | 0.0203 | 50% |
| Zr–Zr | 3.164 | 4 | 0.0029 | 0.0043 | 0.0074 | 0.0107 | 0.0159 | 0.0210 | 49% |
| Zr–Zr | 3.167 | 4 | 0.0030 | 0.0044 | 0.0076 | 0.0110 | 0.0162 | 0.0215 | 48% |
| Zr–Zr | 3.182 | 4 | 0.0030 | 0.0045 | 0.0077 | 0.0112 | 0.0166 | 0.0220 | 47% |
| Zr–Zr | 3.319 | 2 | 0.0034 | 0.0056 | 0.0099 | 0.0145 | 0.0215 | 0.0286 | 34% |
| Zr–Zr | 3.319 | 2 | 0.0036 | 0.0063 | 0.0113 | 0.0167 | 0.0247 | 0.0329 | 28% |
| Zr–Zr | 3.319 | 2 | 0.0037 | 0.0065 | 0.0118 | 0.0173 | 0.0258 | 0.0343 | 27% |
| Zr–Zr | 3.319 | 2 | 0.0034 | 0.0056 | 0.0100 | 0.0146 | 0.0217 | 0.0288 | 34% |
| Zr–Zr | 3.319 | 2 | 0.0036 | 0.0062 | 0.0111 | 0.0162 | 0.0241 | 0.0320 | 27% |
| Zr–Zr | 3.319 | 2 | 0.0035 | 0.0059 | 0.0106 | 0.0155 | 0.0230 | 0.0306 | 30% |
| Nd–Zr | 3.406 | 4 | 0.0031 | 0.0056 | 0.0102 | 0.0150 | 0.0222 | 0.0296 | 37% |
| Nd–Zr | 3.415 | 4 | 0.0031 | 0.0055 | 0.0100 | 0.0147 | 0.0219 | 0.0291 | 35% |
| Nd–Zr | 3.423 | 4 | 0.0031 | 0.0056 | 0.0101 | 0.0149 | 0.0222 | 0.0295 | 35% |
| Tb–Zr | 3.332 | 4 | 0.0028 | 0.0048 | 0.0087 | 0.0128 | 0.0189 | 0.0252 | 40% |
| Nd–Nd | 3.319 | 2 | 0.0029 | 0.0056 | 0.0104 | 0.0154 | 0.0229 | 0.0305 | 37% |
| Nd–Nd | 3.319 | 2 | 0.0029 | 0.0057 | 0.0107 | 0.0158 | 0.0235 | 0.0313 | 43% |
| Nd–Nd | 3.319 | 2 | 0.0029 | 0.0056 | 0.0104 | 0.0154 | 0.0229 | 0.0305 | 38% |
| Nd–Nd | 3.319 | 2 | 0.0029 | 0.0056 | 0.0103 | 0.0152 | 0.0227 | 0.0301 | 38% |
| Nd–Nd | 3.647 | 4 | 0.0033 | 0.0072 | 0.0136 | 0.0202 | 0.0302 | 0.0401 | 28% |
| Tb–Nd | 3.556 | 4 | 0.0031 | 0.0066 | 0.0125 | 0.0185 | 0.0276 | 0.0368 | 34% |
| Tb–Nd | 3.608 | 4 | 0.0030 | 0.0064 | 0.0121 | 0.0179 | 0.0267 | 0.0355 | 31% |
| Tb–Nd | 3.657 | 4 | 0.0030 | 0.0062 | 0.0116 | 0.0171 | 0.0255 | 0.0340 | 28% |
| Tb–Tb | 3.319 | 2 | 0.0023 | 0.0041 | 0.0075 | 0.0111 | 0.0165 | 0.0219 | 45% |
| Tb–Tb | 3.319 | 2 | 0.0024 | 0.0045 | 0.0083 | 0.0123 | 0.0183 | 0.0243 | 52% |

Where a shell is narrow, a measurement sees its thermal σ² and the static variance of its lengths added together. By kind, and split at any gap of over 0.2 Å, these are:

| Pair | Contacts in the primitive cell | Mean length (Å) | Static variance (Å²) | Thermal σ² at 20 K (Å²) | At 300 K | Range of lengths (Å) | Range of σ² at 300 K |
| --- | --- | --- | --- | --- | --- | --- | --- |
| Zr–Zr | 28 | 3.232 | 0.0057 | 0.0032 | 0.0130 | 3.154 to 3.319 | 0.0104 to 0.0173 |
| Nd–Zr | 12 | 3.415 | 0.0000 | 0.0031 | 0.0149 | 3.406 to 3.423 | 0.0147 to 0.0150 |
| Tb–Zr | 4 | 3.332 | 0.0000 | 0.0028 | 0.0128 | 3.332 to 3.332 | 0.0128 to 0.0128 |
| Nd–Nd from 3.32 Å | 8 | 3.319 | 0.0000 | 0.0029 | 0.0154 | 3.319 to 3.319 | 0.0152 to 0.0158 |
| Nd–Nd from 3.65 Å | 4 | 3.647 | 0.0000 | 0.0033 | 0.0202 | 3.647 to 3.647 | 0.0202 to 0.0202 |
| Tb–Nd | 12 | 3.607 | 0.0017 | 0.0030 | 0.0178 | 3.556 to 3.657 | 0.0171 to 0.0185 |
| Tb–Tb | 4 | 3.319 | 0.0000 | 0.0024 | 0.0117 | 3.319 to 3.319 | 0.0111 to 0.0123 |

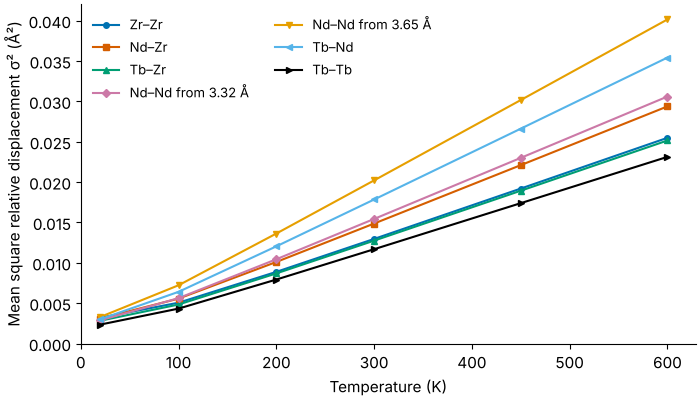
The mean σ² of each kind of near contact in S2427. A stiff bond has a small value that rises slowly.

#### Pair distribution

Every pair within 13.5 Å adds a Gaussian of variance σ² at its distance. With ρᵢⱼ(r) the pairs of two elements per Å and per atom, each counted from both of its atoms, ρ the atoms per Å³ and w an element's weight, G(r) = Σ wᵢ·wⱼ·ρᵢⱼ(r)/(⟨w⟩²·r) − 4πr·ρ. Here ρ = 1/26.911. For X-rays w is taken as the atomic number, and for neutrons it is the natural element's scattering length in pymatgen's table. At 300 K, in 1/Å²:

| r (Å) | X-rays | neutrons |
| --- | --- | --- |
| 1.20 | −0.56 | −0.56 |
| 1.30 | −0.61 | −0.61 |
| 1.40 | −0.65 | −0.65 |
| 1.50 | −0.70 | −0.70 |
| 1.60 | −0.75 | −0.75 |
| 1.70 | −0.79 | −0.79 |
| 1.80 | −0.84 | −0.84 |
| 1.90 | −0.89 | −0.89 |
| 2.00 | −0.93 | −0.93 |
| 2.10 | −0.98 | −0.98 |
| 2.20 | −1.03 | −1.03 |
| 2.30 | −1.07 | −1.07 |
| 2.40 | −1.12 | −1.12 |
| 2.50 | −1.17 | −1.17 |
| 2.60 | −1.21 | −1.21 |
| 2.70 | −1.26 | −1.26 |
| 2.80 | −1.30 | −1.30 |
| 2.90 | −1.26 | −1.21 |
| 3.00 | −0.65 | −0.34 |
| 3.10 | 1.24 | 2.10 |
| 3.20 | 3.86 | 4.73 |
| 3.30 | 5.62 | 5.82 |
| 3.40 | 5.17 | 4.93 |
| 3.50 | 3.48 | 2.91 |
| 3.60 | 2.22 | 1.38 |
| 3.70 | 0.95 | 0.24 |
| 3.80 | −0.49 | −0.85 |
| 3.90 | −1.44 | −1.54 |
| 4.00 | −1.78 | −1.79 |
| 4.10 | −1.84 | −1.81 |
| 4.20 | −1.80 | −1.74 |
| 4.30 | −1.71 | −1.64 |
| 4.40 | −1.40 | −1.37 |
| 4.50 | −0.66 | −0.68 |
| 4.60 | 0.23 | 0.18 |
| 4.70 | 0.44 | 0.38 |
| 4.80 | −0.33 | −0.39 |
| 4.90 | −1.37 | −1.41 |
| 5.00 | −1.96 | −1.97 |
| 5.10 | −2.06 | −2.05 |
| 5.20 | −1.90 | −1.84 |
| 5.30 | −1.58 | −1.41 |
| 5.40 | −1.04 | −0.69 |
| 5.50 | 0.05 | 0.67 |
| 5.60 | 1.85 | 2.73 |
| 5.70 | 3.54 | 4.25 |
| 5.80 | 4.09 | 4.06 |
| 5.90 | 3.32 | 2.61 |
| 6.00 | 1.70 | 0.91 |
| 6.10 | 0.24 | −0.22 |
| 6.20 | −0.41 | −0.56 |
| 6.30 | −0.49 | −0.49 |
| 6.40 | −0.31 | −0.31 |
| 6.50 | 0.07 | 0.03 |
| 6.60 | 0.16 | 0.13 |
| 6.70 | −0.59 | −0.57 |
| 6.80 | −1.53 | −1.45 |
| 6.90 | −1.72 | −1.67 |
| 7.00 | −1.27 | −1.29 |
| 7.10 | −0.75 | −0.83 |
| 7.20 | −0.02 | −0.08 |
| 7.30 | 1.36 | 1.33 |
| 7.40 | 2.58 | 2.47 |
| 7.50 | 2.33 | 2.03 |
| 7.60 | 0.78 | 0.43 |
| 7.70 | −0.83 | −1.02 |
| 7.80 | −1.82 | −1.76 |
| 7.90 | −2.18 | −1.96 |
| 8.00 | −2.22 | −1.96 |

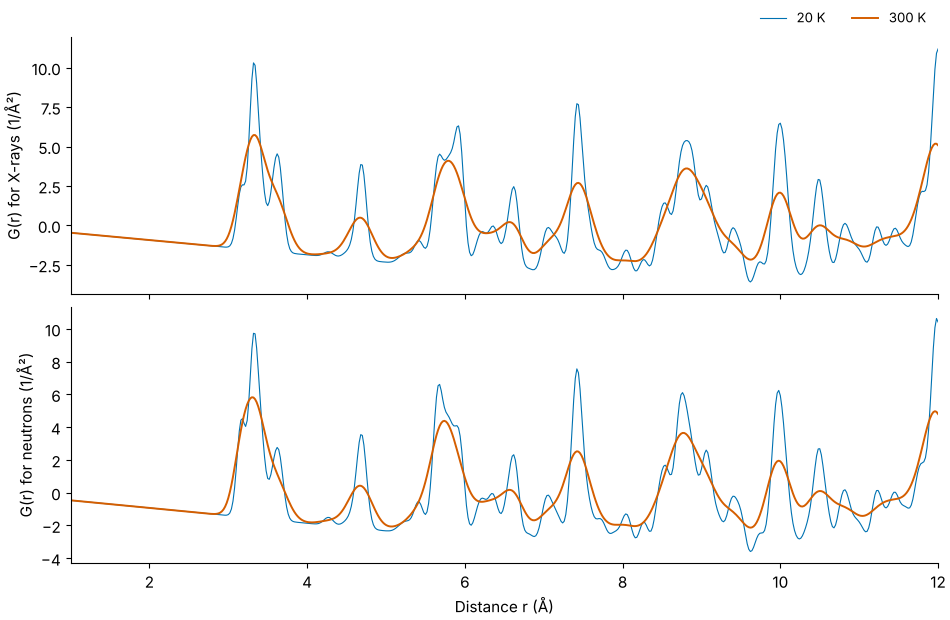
The reduced pair distribution function of S2427 at 20 and 300 K, weighted for X-rays and for neutrons. The peaks' widths come from harmonic vibration alone, with no instrument's blur.

#### Kinetic energies and isotopes

An atom's kinetic energy K is half of its share of every mode's energy, and its mean force constant is its mass times its mean square angular frequency. K exceeds the classical 3kT/2 by an amount that, when hot, goes as the force constant over the mass, so among one element's sites the stiffest draws the heavy isotopes most. Modes too soft to count elsewhere are given their classical energy here. For a nominal isotope one unit heavier than the element's mean mass m, whether or not it has one, ln β = (K/kT − 3/2)/(m + 1), to first order in the mass. For the first site below at 300 K that is (39.781/25.852 − 1.5)/(91.22 + 1) = 0.42×10⁻³. Between two phases at equilibrium the difference of their 1000 ln β is the vibrational part of the fractionation, per thousand. In the heaviest elements the nucleus's size matters more.

| Element | Atoms | Nearest neighbour (Å) | K at 20 K (meV) | K at 300 K | K at 600 K | Force constant (N/m) | 1000 ln β at 300 K | At 600 K |
| --- | --- | --- | --- | --- | --- | --- | --- | --- |
| Zr | 1 | 3.154 | 10.434 | 39.781 | 78.060 | 73 | 0.42 | 0.11 |
| Zr | 1 | 3.164 | 10.546 | 39.818 | 78.079 | 76 | 0.44 | 0.11 |
| Zr | 1 | 3.167 | 10.343 | 39.778 | 78.058 | 73 | 0.42 | 0.11 |
| Zr | 1 | 3.154 | 10.410 | 39.776 | 78.058 | 73 | 0.42 | 0.11 |
| Zr | 1 | 3.167 | 10.267 | 39.742 | 78.040 | 70 | 0.40 | 0.10 |
| Zr | 1 | 3.164 | 10.237 | 39.741 | 78.040 | 70 | 0.40 | 0.10 |
| Nd | 1 | 3.319 | 7.006 | 39.213 | 77.774 | 50 | 0.12 | 0.03 |
| Nd | 1 | 3.319 | 6.722 | 39.180 | 77.758 | 46 | 0.11 | 0.03 |
| Nd | 1 | 3.319 | 7.008 | 39.216 | 77.776 | 50 | 0.12 | 0.03 |
| Nd | 1 | 3.319 | 7.069 | 39.222 | 77.778 | 51 | 0.12 | 0.03 |
| Tb | 1 | 3.319 | 7.582 | 39.301 | 77.818 | 66 | 0.13 | 0.03 |
| Tb | 1 | 3.319 | 7.142 | 39.243 | 77.789 | 59 | 0.11 | 0.03 |

### Limits

The motion is harmonic, so the peaks are symmetric. These values have no error bar of their own.
